# Simulated properties of Cs3K4Hg9Au2Cl27, polymorph S52

The nominal charges in Cs3K4Hg9Au2Cl27 are Cs +1, K +1, Hg +2, Au +1 and Cl -1. A structure search gave the polymorphs and their orderings their names. “The learned potential” is the interatomic potential of that search. These logs supplement a report on the compound, whose other calculations supply the inputs that aren't derived here.

S52, an ordered state, as relaxed in r²SCAN+rVV10 with no U, in fractional coordinates:
P1; a 9.129, b 9.265, c 15.692, α 100.4, β 94.9, γ 96.5
Cs 0.120 0.367 0.773
Cs 0.604 0.674 0.351
Cs 0.989 0.934 0.932
K 0.727 0.100 0.181
K 0.837 0.515 0.056
K 0.279 0.805 0.628
K 0.465 0.263 0.493
Hg 0.575 0.559 0.830
Hg 0.236 0.966 0.209
Hg 0.379 0.712 0.024
Hg 0.321 0.347 0.120
Hg 0.880 0.029 0.554
Hg 0.106 0.688 0.341
Hg 0.959 0.396 0.473
Hg 0.493 0.115 0.895
Hg 0.793 0.650 0.646
Au 0.620 0.144 0.728
Au 0.099 0.187 0.341
Cl 0.928 0.707 0.498
Cl 0.354 0.022 0.054
Cl 0.264 0.380 0.322
Cl 0.734 0.324 0.380
Cl 0.990 0.889 0.144
Cl 0.459 0.307 0.700
Cl 0.466 0.051 0.294
Cl 0.803 0.477 0.857
Cl 0.302 0.829 0.432
Cl 0.399 0.717 0.811
Cl 0.908 0.546 0.252
Cl 0.818 0.341 0.614
Cl 0.549 0.614 0.578
Cl 0.624 0.980 0.515
Cl 0.067 0.281 0.078
Cl 0.134 0.087 0.595
Cl 0.575 0.391 0.169
Cl 0.020 0.708 0.735
Cl 0.310 0.669 0.189
Cl 0.788 0.985 0.744
Cl 0.428 0.406 0.947
Cl 0.128 0.626 0.968
Cl 0.262 0.039 0.811
Cl 0.933 0.994 0.362
Cl 0.724 0.160 0.982
Cl 0.199 0.458 0.552
Cl 0.643 0.776 0.045
Cs has 9 to 11 Cl at 3.38–4.06 Å; K has 8 Cl at 3.04–3.73 Å; Hg has 2 or 3 Cl at 2.30–2.81 Å (uncounted ones from 2.82); Au has 2 Cl at 2.28–2.29 Å.
By those neighbours, the Cs polyhedra share corners and edges with one another and form isolated groups and chains; the K polyhedra share edges with one another and form chains; no two Hg share an anion; no two Au share an anion. All the bonds between cations and anions together form a three-dimensional network.

A calculation below may use another cell or other axes, or relax the structure again.

## Thermal expansion and heat capacity of polymorph S52

The phonons here are calculated in the learned interatomic potential that was used for the structure search.

A harmonic crystal doesn't expand. A real one does because its frequencies change with strain, so that straining it can lower the phonons' free energy at the cost of some elastic energy. Two routes are taken. The first expands to first order about the static structure, which gives every direction. The second finds the least of the free energy over several volumes, which also gives the bulk modulus against temperature, but it keeps the static shape of the cell at each volume. Neither includes the change of frequency that the phonons' own amplitudes bring.

### Polymorph S52

The structure (P1, 45 atoms) was taken from DFT and relaxed again in the learned potential, since phonons need a structure at rest in the forces that are used. Its volume went from 28.652 to 28.831 Å³ per atom, a change of 0.6%, and the furthest that an atom moved within the cell was 0.172 Å. The conventional cell is then a = 9.123, b = 9.319 and c = 15.725 Å, with α = 100.5°, β = 96.1° and γ = 95.6°.

The force constants come from moving each of the 45 atoms of the primitive cell by ±0.02 Å along three axes, in a supercell of 225 atoms whose shortest repeat is 19.7 Å. On a mesh of 8×8×6 wave vectors, which avoids Γ, the frequencies reach 11.84 THz and average 3.70 THz. The lowest is 0.08 THz, so none is imaginary.

The mesh's modes are spread as follows, per atom of the crystal. Each mode is divided among the elements by their shares of its kinetic energy.

| Frequency (THz) | All | Cl | K | Cs | Au | Hg |
| --- | --- | --- | --- | --- | --- | --- |
| 0.00 to 0.39 | 0.0466 | 0.0119 | 0.0014 | 0.0040 | 0.0050 | 0.0243 |
| 0.39 to 0.79 | 0.1973 | 0.0443 | 0.0077 | 0.0242 | 0.0245 | 0.0965 |
| 0.79 to 1.18 | 0.3250 | 0.0668 | 0.0146 | 0.0388 | 0.0319 | 0.1730 |
| 1.18 to 1.58 | 0.2927 | 0.0737 | 0.0195 | 0.0433 | 0.0268 | 0.1294 |
| 1.58 to 1.97 | 0.2168 | 0.0867 | 0.0277 | 0.0363 | 0.0119 | 0.0542 |
| 1.97 to 2.37 | 0.2174 | 0.1093 | 0.0421 | 0.0222 | 0.0084 | 0.0353 |
| 2.37 to 2.76 | 0.1929 | 0.1230 | 0.0424 | 0.0088 | 0.0039 | 0.0148 |
| 2.76 to 3.16 | 0.1784 | 0.1392 | 0.0228 | 0.0068 | 0.0023 | 0.0074 |
| 3.16 to 3.55 | 0.1962 | 0.1580 | 0.0228 | 0.0071 | 0.0025 | 0.0058 |
| 3.55 to 3.95 | 0.1860 | 0.1571 | 0.0175 | 0.0044 | 0.0029 | 0.0041 |
| 3.95 to 4.34 | 0.1508 | 0.1256 | 0.0194 | 0.0023 | 0.0009 | 0.0027 |
| 4.34 to 4.74 | 0.1360 | 0.1207 | 0.0115 | 0.0009 | 0.0008 | 0.0021 |
| 4.74 to 5.13 | 0.1083 | 0.0987 | 0.0069 | 0.0006 | 0.0004 | 0.0017 |
| 5.13 to 5.53 | 0.0667 | 0.0546 | 0.0103 | 0.0001 | 0.0001 | 0.0016 |
| 8.29 to 8.68 | 0.0426 | 0.0423 | 0.0000 | 0.0000 | 0.0000 | 0.0002 |
| 8.68 to 9.08 | 0.0463 | 0.0461 | 0.0000 | 0.0000 | 0.0000 | 0.0001 |
| 9.08 to 9.47 | 0.0444 | 0.0442 | 0.0000 | 0.0000 | 0.0001 | 0.0002 |
| 9.47 to 9.87 | 0.0889 | 0.0876 | 0.0000 | 0.0000 | 0.0006 | 0.0007 |
| 9.87 to 10.26 | 0.0667 | 0.0562 | 0.0000 | 0.0000 | 0.0007 | 0.0098 |
| 10.26 to 10.66 | 0.1084 | 0.0839 | 0.0000 | 0.0000 | 0.0094 | 0.0152 |
| 10.66 to 11.05 | 0.0471 | 0.0364 | 0.0000 | 0.0000 | 0.0003 | 0.0104 |
| 11.05 to 11.45 | 0.0222 | 0.0169 | 0.0000 | 0.0000 | 0.0000 | 0.0053 |
| 11.45 to 11.84 | 0.0222 | 0.0170 | 0.0000 | 0.0000 | 0.0000 | 0.0052 |

#### Heat capacity and entropy

With x = hν/kT, a mode adds k·x²eˣ/(eˣ − 1)² to the heat capacity, k[x/(eˣ − 1) − ln(1 − e⁻ˣ)] to the entropy, and hν/2 + kT ln(1 − e⁻ˣ) to the free energy. These are averaged over the mesh, and given per atom. The mean square frequency is 23.09 THz², which corresponds to a Debye temperature of (h/k)·√(5⟨ν²⟩/3) = 298 K.

| T (K) | Free energy (meV) | Energy (meV) | Entropy (k) | Cv (k) | Cv (J/(g K)) |
| --- | --- | --- | --- | --- | --- |
| 0 | 22.96 | 22.96 | 0.0000 | 0.0000 | 0.0000 |
| 30 | 22.25 | 24.15 | 0.7369 | 1.0447 | 0.1053 |
| 40 | 21.46 | 25.19 | 1.0819 | 1.3576 | 0.1369 |
| 50 | 20.38 | 26.47 | 1.4126 | 1.6056 | 0.1619 |
| 75 | 16.52 | 30.42 | 2.1501 | 2.0220 | 0.2038 |
| 100 | 11.21 | 35.07 | 2.7695 | 2.2782 | 0.2297 |
| 125 | 4.66 | 40.18 | 3.2977 | 2.4518 | 0.2472 |
| 150 | −2.95 | 45.60 | 3.7561 | 2.5742 | 0.2595 |
| 200 | −20.85 | 57.05 | 4.5199 | 2.7275 | 0.2750 |
| 250 | −41.70 | 69.01 | 5.1387 | 2.8135 | 0.2836 |
| 300 | −64.98 | 81.25 | 5.6566 | 2.8653 | 0.2888 |
| 350 | −90.34 | 93.67 | 6.1009 | 2.8986 | 0.2922 |
| 400 | −117.48 | 106.21 | 6.4896 | 2.9210 | 0.2945 |
| 450 | −146.20 | 118.84 | 6.8346 | 2.9369 | 0.2961 |
| 500 | −176.32 | 131.52 | 7.1446 | 2.9484 | 0.2972 |
| 600 | −240.28 | 156.99 | 7.6837 | 2.9637 | 0.2988 |
| 700 | −308.52 | 182.58 | 8.1413 | 2.9731 | 0.2997 |
| 800 | −380.42 | 208.23 | 8.5387 | 2.9793 | 0.3003 |
| 900 | −455.54 | 233.92 | 8.8899 | 2.9835 | 0.3008 |
| 1000 | −533.53 | 259.64 | 9.2044 | 2.9866 | 0.3011 |

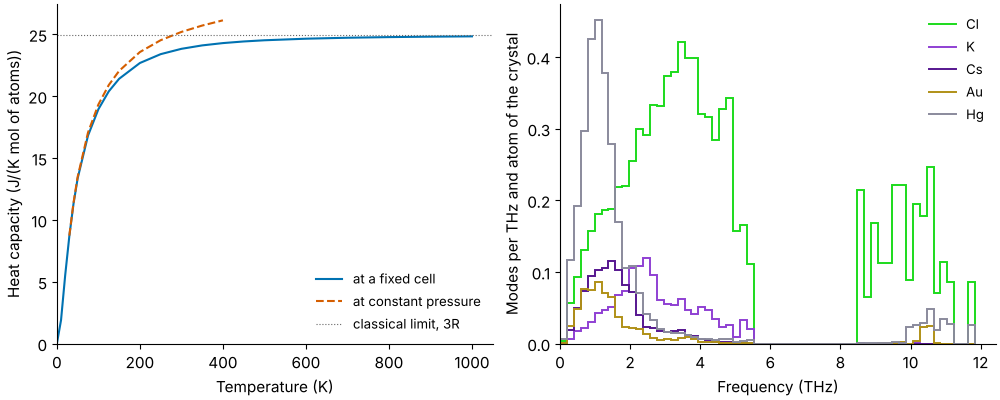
The lattice's heat capacity in S52 (left), and the density of the phonons from which it comes, divided among the elements by their shares of each mode's kinetic energy (right). The curve at constant pressure ends before the strain from warming passes 1.7% in the mean or 3% in one direction.

#### Stiffness

The cell was strained by ±0.6% in each of the six Voigt directions, with shears as engineering strains, and its atoms were relaxed each time. x, y and z are the Cartesian axes in which the conventional cell's unit vectors are a = (1.000, 0.000, 0.000), b = (−0.099, 0.995, 0.000), c = (−0.106, −0.194, 0.975). Stresses are in GPa, and positive in tension.

| Strain | xx | yy | zz | yz | xz | xy | Energy (meV/atom) | Largest shift (Å) |
| --- | --- | --- | --- | --- | --- | --- | --- | --- |
| +xx | 0.169 | 0.063 | 0.071 | 0.011 | 0.029 | −0.009 | 0.093 | 0.033 |
| −xx | −0.176 | −0.068 | −0.075 | −0.012 | −0.030 | 0.010 | 0.096 | 0.035 |
| +yy | 0.062 | 0.127 | 0.046 | 0.009 | 0.004 | −0.025 | 0.071 | 0.036 |
| −yy | −0.068 | −0.139 | −0.051 | −0.010 | −0.003 | 0.025 | 0.074 | 0.027 |
| +zz | 0.071 | 0.048 | 0.147 | 0.008 | 0.008 | 0.003 | 0.080 | 0.030 |
| −zz | −0.074 | −0.052 | −0.156 | −0.008 | −0.007 | −0.002 | 0.084 | 0.039 |
| +yz | 0.011 | 0.009 | 0.007 | 0.034 | 0.007 | −0.002 | 0.018 | 0.020 |
| −yz | −0.012 | −0.010 | −0.008 | −0.034 | −0.007 | 0.002 | 0.018 | 0.019 |
| +xz | 0.028 | 0.002 | 0.006 | 0.007 | 0.048 | 0.010 | 0.027 | 0.020 |
| −xz | −0.031 | −0.003 | −0.009 | −0.007 | −0.048 | −0.011 | 0.026 | 0.020 |
| +xy | −0.010 | −0.026 | 0.002 | −0.002 | 0.011 | 0.038 | 0.022 | 0.032 |
| −xy | 0.009 | 0.024 | −0.003 | 0.002 | −0.011 | −0.039 | 0.022 | 0.025 |

Each column of the stiffness is the difference between two such stresses over 0.012. So C₁₁ = (0.169 − (−0.176))/0.012 = 28.8 GPa. Making the matrix symmetric and giving it the relaxed structure's symmetry changes no entry by more than 0.2 GPa.

| C (GPa) | xx | yy | zz | yz | xz | xy |
| --- | --- | --- | --- | --- | --- | --- |
| xx | 28.8 | 10.8 | 12.1 | 2.0 | 4.9 | −1.6 |
| yy | 10.8 | 22.1 | 8.2 | 1.5 | 0.5 | −4.2 |
| zz | 12.1 | 8.2 | 25.2 | 1.3 | 1.2 | 0.4 |
| yz | 2.0 | 1.5 | 1.3 | 5.6 | 1.2 | −0.3 |
| xz | 4.9 | 0.5 | 1.2 | 1.2 | 8.0 | 1.8 |
| xy | −1.6 | −4.2 | 0.4 | −0.3 | 1.8 | 6.4 |

Its least eigenvalue is 3.8 GPa, so it resists every strain. Its inverse is the compliance S, and one over the sum of S's upper left nine entries is the static bulk modulus under even pressure, 13.3 GPa.

#### Grüneisen parameters

The force constants were calculated again in each of the twelve strained cells. A mode with eigenvector e and angular frequency ω then has γᵢ = −⟨e|∂D/∂εᵢ|e⟩/(2ω²) = −∂ln ω/∂εᵢ, where D is the dynamical matrix, and its volume parameter is the mean of γ along x, y and z. The optical modes at Γ are these. Modes within 0.005 THz share their mean. No separate long-range electric term is added to the phonons, so the splitting of longitudinal from transverse optical modes is missing at Γ and rough near it.

| Mode | THz | Mostly | γ xx | γ yy | γ zz | γ volume |
| --- | --- | --- | --- | --- | --- | --- |
| 4 | 0.39 | Hg 52% | −20.61 | 0.58 | −5.07 | −8.36 |
| 5 | 0.47 | Hg 48% | −10.00 | −0.47 | −2.66 | −4.38 |
| 6 | 0.54 | Hg 44% | −6.08 | 0.60 | −1.86 | −2.45 |
| 7 | 0.57 | Hg 45% | 0.55 | 5.97 | 2.11 | 2.88 |
| 8 | 0.60 | Hg 53% | 2.73 | 3.58 | 4.82 | 3.71 |
| 9 | 0.67 | Hg 41% | −1.38 | 1.27 | 2.97 | 0.96 |
| 10 | 0.70 | Hg 43% | 0.76 | 0.72 | 0.92 | 0.80 |
| 11 | 0.74 | Hg 43% | 1.53 | 1.19 | 1.95 | 1.56 |
| 12 | 0.76 | Hg 60% | 0.65 | 1.40 | 2.41 | 1.49 |
| 13 | 0.81 | Hg 53% | 1.35 | 2.62 | 4.71 | 2.89 |
| 14 | 0.84 | Hg 53% | 0.34 | 0.47 | 2.82 | 1.21 |
| 15 | 0.90 | Hg 61% | 1.59 | 1.84 | 2.66 | 2.03 |
| 16 | 0.93 | Hg 49% | 0.06 | 2.69 | 1.27 | 1.34 |
| 17 | 0.95 | Hg 60% | 1.36 | 1.62 | 1.14 | 1.37 |
| 18 | 0.97 | Hg 34% | 1.05 | 1.14 | 1.54 | 1.24 |
| 19 | 1.02 | Hg 64% | 0.56 | 1.50 | 1.69 | 1.25 |
| 20 | 1.02 | Hg 65% | 1.12 | 0.46 | 1.24 | 0.94 |
| 21 | 1.05 | Hg 55% | 0.62 | 0.88 | 0.95 | 0.82 |
| 22 | 1.06 | Hg 61% | 1.25 | 1.48 | 1.22 | 1.32 |
| 23 | 1.09 | Hg 54% | 0.32 | 0.98 | 1.16 | 0.82 |
| 24 | 1.14 | Hg 59% | 1.17 | 1.05 | 1.18 | 1.13 |
| 25 | 1.16 | Hg 55% | 1.86 | 0.04 | 1.39 | 1.09 |
| 26 | 1.18 | Hg 39% | 1.35 | 1.41 | 2.63 | 1.80 |
| 27 | 1.19 | Hg 40% | 0.65 | 1.72 | 1.09 | 1.15 |
| 28 | 1.20 | Hg 45% | 1.94 | 1.74 | 2.37 | 2.02 |
| 29 | 1.25 | Hg 69% | 1.20 | 1.98 | 1.53 | 1.57 |
| 30 | 1.26 | Hg 49% | 2.26 | 2.18 | 2.12 | 2.18 |
| 31 | 1.32 | Hg 42% | 2.02 | 1.74 | 2.06 | 1.94 |
| 32 | 1.36 | Hg 53% | 1.57 | 1.01 | 1.14 | 1.24 |
| 33 | 1.39 | Hg 44% | 0.70 | 1.40 | 1.08 | 1.06 |
| 34 | 1.44 | Hg 35% | 1.58 | 1.53 | 2.15 | 1.75 |
| 35 | 1.47 | Cl 47% | 0.86 | 1.10 | 1.27 | 1.07 |
| 36 | 1.49 | Hg 35% | 2.00 | 1.45 | 2.48 | 1.98 |
| 37 | 1.53 | Hg 35% | 1.39 | 1.31 | 2.08 | 1.59 |
| 38 | 1.54 | Hg 38% | 2.20 | 1.51 | 1.56 | 1.76 |
| 39 | 1.57 | Cs 36% | 1.95 | 1.31 | 2.02 | 1.76 |
| 40 | 1.57 | Hg 59% | 1.95 | 1.31 | 2.02 | 1.76 |
| 41 | 1.62 | Hg 44% | 1.21 | 1.28 | 1.44 | 1.31 |
| 42 | 1.65 | Cl 48% | 0.05 | 1.29 | 1.04 | 0.79 |
| 43 | 1.71 | Cl 48% | 0.96 | 1.78 | 1.14 | 1.29 |
| 44 | 1.76 | Cl 41% | 0.74 | 1.40 | 1.23 | 1.12 |
| 45 | 1.78 | Cl 42% | 0.23 | 1.38 | 1.22 | 0.94 |
| 46 | 1.81 | Cl 42% | 2.10 | 1.97 | 1.56 | 1.87 |
| 47 | 1.89 | Cl 53% | 0.66 | 1.02 | 1.70 | 1.12 |
| 48 | 1.90 | Cl 54% | 2.01 | 1.29 | 2.14 | 1.82 |
| 49 | 2.00 | Cl 37% | 1.29 | 1.52 | 1.26 | 1.36 |
| 50 | 2.03 | Cl 31% | 1.10 | 1.65 | 2.03 | 1.60 |
| 51 | 2.06 | Cl 44% | 1.03 | 1.22 | 1.19 | 1.14 |
| 52 | 2.10 | Hg 33% | 1.97 | 1.88 | 2.37 | 2.07 |
| 53 | 2.12 | Cl 57% | 2.84 | 1.37 | 2.57 | 2.26 |
| 54 | 2.17 | Cl 38% | 1.21 | 0.90 | 1.37 | 1.16 |
| 55 | 2.20 | Cl 52% | 1.39 | 1.21 | 1.49 | 1.36 |
| 56 | 2.22 | Cl 56% | 2.17 | 1.31 | 1.86 | 1.78 |
| 57 | 2.31 | Cl 60% | 1.15 | 0.99 | 1.43 | 1.19 |
| 58 | 2.32 | Cl 49% | 1.38 | 0.47 | 0.94 | 0.93 |
| 59 | 2.38 | Cl 70% | 1.19 | 1.12 | 2.57 | 1.63 |
| 60 | 2.42 | K 42% | 2.26 | 0.42 | 1.78 | 1.48 |
| 61 | 2.44 | Cl 48% | 0.37 | 0.68 | 2.80 | 1.28 |
| 62 | 2.51 | Cl 65% | 1.65 | 0.74 | 1.43 | 1.28 |
| 63 | 2.56 | Cl 64% | 1.30 | 0.92 | 1.22 | 1.15 |
| 64 | 2.63 | Cl 84% | 1.54 | 1.24 | 1.47 | 1.41 |
| 65 | 2.67 | Cl 67% | 1.18 | 1.01 | 1.65 | 1.28 |
| 66 | 2.69 | Cl 66% | 1.80 | 1.64 | 1.65 | 1.70 |
| 67 | 2.75 | Cl 79% | 1.74 | 1.05 | 1.78 | 1.52 |
| 68 | 2.76 | Cl 76% | 1.40 | 1.27 | 2.30 | 1.66 |
| 69 | 2.83 | Cl 82% | 1.42 | 1.15 | 2.16 | 1.57 |
| 70 | 2.92 | Cl 77% | 1.97 | 2.03 | 1.88 | 1.96 |
| 71 | 3.00 | Cl 85% | 1.65 | 1.46 | 1.88 | 1.66 |
| 72 | 3.02 | Cl 83% | 1.12 | 1.36 | 1.49 | 1.32 |
| 73 | 3.04 | Cl 86% | 0.79 | 1.84 | 1.59 | 1.41 |
| 74 | 3.10 | Cl 73% | 1.66 | 1.94 | 1.84 | 1.82 |
| 75 | 3.14 | Cl 82% | 1.01 | 1.31 | 1.38 | 1.23 |
| 76 | 3.15 | Cl 86% | 0.96 | 1.29 | 1.42 | 1.22 |
| 77 | 3.17 | Cl 69% | 1.46 | 1.30 | 1.07 | 1.27 |
| 78 | 3.21 | Cl 73% | 2.01 | 3.02 | 1.18 | 2.07 |
| 79 | 3.29 | Cl 72% | 1.89 | 1.52 | 1.39 | 1.60 |
| 80 | 3.36 | Cl 88% | 1.27 | 1.79 | 1.69 | 1.58 |
| 81 | 3.40 | Cl 79% | 1.79 | 2.10 | 1.13 | 1.67 |
| 82 | 3.42 | Cl 68% | 1.08 | 1.66 | 1.14 | 1.29 |
| 83 | 3.47 | Cl 80% | 1.26 | 1.75 | 1.31 | 1.44 |
| 84 | 3.50 | Cl 80% | 1.30 | 1.40 | 1.54 | 1.41 |
| 85 | 3.55 | Cl 78% | 1.22 | 1.19 | 1.50 | 1.30 |
| 86 | 3.61 | Cl 87% | 1.15 | 0.95 | 1.32 | 1.14 |
| 87 | 3.68 | Cl 81% | 0.79 | 1.07 | 1.26 | 1.04 |
| 88 | 3.72 | Cl 88% | 0.75 | 1.48 | 1.37 | 1.20 |
| 89 | 3.74 | Cl 88% | 0.90 | 0.81 | 1.53 | 1.08 |
| 90 | 3.79 | Cl 83% | 1.01 | 1.24 | 1.20 | 1.15 |
| 91 | 3.82 | Cl 88% | 0.64 | 1.58 | 1.37 | 1.19 |
| 92 | 3.86 | Cl 84% | 1.50 | 0.95 | 1.58 | 1.34 |
| 93 | 3.93 | Cl 71% | 1.36 | 1.60 | 1.72 | 1.56 |
| 94 | 3.98 | Cl 87% | 1.16 | 1.77 | 1.24 | 1.39 |
| 95 | 4.05 | Cl 80% | 0.91 | 1.22 | 1.56 | 1.23 |
| 96 | 4.08 | Cl 88% | 1.16 | 1.59 | 1.30 | 1.35 |
| 97 | 4.18 | Cl 87% | 1.79 | 1.28 | 1.63 | 1.57 |
| 98 | 4.20 | Cl 90% | 1.20 | 1.43 | 1.28 | 1.31 |
| 99 | 4.27 | Cl 89% | 1.45 | 1.41 | 1.46 | 1.44 |
| 100 | 4.31 | Cl 74% | 1.13 | 0.92 | 1.73 | 1.26 |
| 101 | 4.44 | Cl 93% | 1.07 | 0.64 | 2.73 | 1.48 |
| 102 | 4.55 | Cl 87% | 0.67 | 0.62 | 1.18 | 0.82 |
| 103 | 4.62 | Cl 95% | 0.58 | 1.69 | 0.81 | 1.03 |
| 104 | 4.64 | Cl 91% | 1.32 | 1.68 | 1.17 | 1.39 |
| 105 | 4.70 | Cl 91% | 0.96 | 1.52 | 1.23 | 1.24 |
| 106 | 4.75 | Cl 94% | 0.50 | 1.64 | 0.91 | 1.02 |
| 107 | 4.76 | Cl 91% | 0.72 | 1.23 | 1.35 | 1.10 |
| 108 | 4.88 | Cl 87% | 0.94 | 1.14 | 1.59 | 1.22 |
| 109 | 4.92 | Cl 94% | 0.89 | 1.00 | 1.34 | 1.08 |
| 110 | 5.03 | Cl 89% | 0.88 | 0.78 | 1.60 | 1.09 |
| 111 | 5.22 | Cl 98% | 0.77 | 2.21 | 0.40 | 1.13 |
| 112 | 5.30 | Cl 77% | 1.01 | 0.21 | 1.83 | 1.02 |
| 113 | 5.42 | Cl 73% | 1.04 | 0.14 | 1.97 | 1.05 |
| 114 | 8.51 | Cl 99% | 0.64 | −0.03 | 0.13 | 0.24 |
| 115 | 8.63 | Cl 99% | 0.80 | 0.00 | 0.18 | 0.33 |
| 116 | 8.91 | Cl 100% | 0.64 | 0.03 | 0.08 | 0.25 |
| 117 | 8.96 | Cl 100% | 0.58 | 0.00 | 0.04 | 0.20 |
| 118 | 9.15 | Cl 99% | 0.82 | 0.11 | 0.21 | 0.38 |
| 119 | 9.36 | Cl 99% | 0.59 | −0.20 | 0.15 | 0.18 |
| 120 | 9.51 | Cl 98% | 0.53 | 0.27 | 0.13 | 0.31 |
| 121 | 9.56 | Cl 99% | 0.32 | −0.17 | −0.10 | 0.02 |
| 122 | 9.69 | Cl 100% | 0.08 | 0.05 | 0.02 | 0.05 |
| 123 | 9.75 | Cl 97% | 0.25 | 0.27 | 0.04 | 0.19 |
| 124 | 9.99 | Cl 79% | 0.60 | −0.08 | 0.19 | 0.24 |
| 125 | 10.12 | Cl 78% | 0.84 | −0.01 | 0.21 | 0.35 |
| 126 | 10.23 | Cl 99% | 0.83 | −0.06 | 0.25 | 0.34 |
| 127 | 10.33 | Cl 75% | 0.16 | 0.14 | 0.07 | 0.13 |
| 128 | 10.37 | Cl 77% | 0.72 | 0.34 | 0.36 | 0.47 |
| 129 | 10.49 | Cl 76% | 0.46 | −0.09 | 0.01 | 0.13 |
| 130 | 10.55 | Cl 78% | 0.30 | 0.30 | 0.04 | 0.21 |
| 131 | 10.62 | Cl 77% | 0.75 | 0.19 | 0.23 | 0.39 |
| 132 | 10.80 | Cl 78% | 0.82 | 0.38 | 0.19 | 0.46 |
| 133 | 10.87 | Cl 77% | 0.53 | −0.21 | 0.14 | 0.15 |
| 134 | 11.19 | Cl 76% | 0.23 | −0.39 | −0.15 | −0.10 |
| 135 | 11.77 | Cl 76% | 0.80 | −0.03 | 0.24 | 0.34 |

Over the whole mesh, with the branches numbered by frequency at each wave vector:

| Branch | Range (THz) | Mean γ | Its standard deviation | Heat capacity at 300 K (k) | Mostly |
| --- | --- | --- | --- | --- | --- |
| 1 | 0.08 to 0.40 | 0.07 | 4.20 | 0.989 | Hg 49% |
| 2 | 0.14 to 0.45 | −0.20 | 2.89 | 1.000 | Hg 56% |
| 3 | 0.19 to 0.54 | 0.67 | 1.64 | 1.000 | Hg 48% |
| 4 | 0.36 to 0.56 | 0.33 | 2.11 | 0.999 | Hg 49% |
| 5 | 0.43 to 0.63 | 0.21 | 1.86 | 0.999 | Hg 46% |
| 6 | 0.48 to 0.67 | 0.86 | 1.04 | 0.999 | Hg 45% |
| 7 | 0.55 to 0.70 | 1.00 | 0.78 | 0.999 | Hg 47% |
| 8 | 0.57 to 0.73 | 1.13 | 0.70 | 0.999 | Hg 50% |
| 9 | 0.62 to 0.77 | 1.15 | 0.68 | 0.999 | Hg 53% |
| 10 | 0.66 to 0.79 | 1.15 | 0.49 | 0.999 | Hg 51% |
| 11 | 0.71 to 0.82 | 1.39 | 0.52 | 0.999 | Hg 55% |
| 12 | 0.77 to 0.85 | 1.38 | 0.54 | 0.999 | Hg 53% |
| 13 | 0.79 to 0.87 | 1.54 | 0.54 | 0.999 | Hg 54% |
| 14 | 0.81 to 0.90 | 1.37 | 0.57 | 0.998 | Hg 55% |
| 15 | 0.85 to 0.93 | 1.37 | 0.44 | 0.998 | Hg 56% |
| 16 | 0.89 to 0.95 | 1.30 | 0.41 | 0.998 | Hg 54% |
| 17 | 0.91 to 0.98 | 1.21 | 0.38 | 0.998 | Hg 54% |
| 18 | 0.95 to 1.01 | 1.41 | 0.43 | 0.998 | Hg 52% |
| 19 | 0.97 to 1.03 | 1.34 | 0.41 | 0.998 | Hg 52% |
| 20 | 1.00 to 1.06 | 1.49 | 0.42 | 0.998 | Hg 52% |
| 21 | 1.03 to 1.09 | 1.49 | 0.40 | 0.998 | Hg 52% |
| 22 | 1.06 to 1.11 | 1.41 | 0.36 | 0.998 | Hg 53% |
| 23 | 1.08 to 1.13 | 1.38 | 0.33 | 0.997 | Hg 54% |
| 24 | 1.11 to 1.15 | 1.37 | 0.31 | 0.997 | Hg 56% |
| 25 | 1.13 to 1.18 | 1.49 | 0.27 | 0.997 | Hg 49% |
| 26 | 1.16 to 1.21 | 1.52 | 0.28 | 0.997 | Hg 50% |
| 27 | 1.19 to 1.24 | 1.47 | 0.24 | 0.997 | Hg 48% |
| 28 | 1.21 to 1.27 | 1.46 | 0.27 | 0.997 | Hg 49% |
| 29 | 1.24 to 1.30 | 1.56 | 0.25 | 0.997 | Hg 50% |
| 30 | 1.27 to 1.32 | 1.56 | 0.30 | 0.996 | Hg 47% |
| 31 | 1.30 to 1.35 | 1.51 | 0.28 | 0.996 | Hg 47% |
| 32 | 1.33 to 1.37 | 1.46 | 0.24 | 0.996 | Hg 47% |
| 33 | 1.34 to 1.41 | 1.53 | 0.24 | 0.996 | Hg 45% |
| 34 | 1.38 to 1.45 | 1.48 | 0.20 | 0.996 | Hg 42% |
| 35 | 1.40 to 1.47 | 1.55 | 0.21 | 0.996 | Hg 43% |
| 36 | 1.44 to 1.50 | 1.52 | 0.22 | 0.995 | Hg 40% |
| 37 | 1.47 to 1.53 | 1.63 | 0.21 | 0.995 | Hg 39% |
| 38 | 1.50 to 1.56 | 1.61 | 0.20 | 0.995 | Hg 37% |
| 39 | 1.54 to 1.60 | 1.50 | 0.27 | 0.995 | Hg 36% |
| 40 | 1.58 to 1.64 | 1.47 | 0.24 | 0.995 | Hg 35% |
| 41 | 1.61 to 1.67 | 1.48 | 0.21 | 0.994 | Cl 33% |
| 42 | 1.65 to 1.71 | 1.51 | 0.32 | 0.994 | Cl 38% |
| 43 | 1.67 to 1.75 | 1.47 | 0.28 | 0.994 | Cl 39% |
| 44 | 1.71 to 1.79 | 1.41 | 0.28 | 0.993 | Cl 42% |
| 45 | 1.76 to 1.83 | 1.49 | 0.42 | 0.993 | Cl 44% |
| 46 | 1.80 to 1.87 | 1.53 | 0.37 | 0.993 | Cl 41% |
| 47 | 1.83 to 1.92 | 1.63 | 0.36 | 0.992 | Cl 45% |
| 48 | 1.89 to 1.97 | 1.66 | 0.22 | 0.992 | Cl 46% |
| 49 | 1.94 to 2.01 | 1.59 | 0.17 | 0.992 | Cl 45% |
| 50 | 1.99 to 2.05 | 1.67 | 0.23 | 0.991 | Cl 44% |
| 51 | 2.02 to 2.08 | 1.61 | 0.18 | 0.991 | Cl 47% |
| 52 | 2.07 to 2.14 | 1.55 | 0.23 | 0.991 | Cl 44% |
| 53 | 2.11 to 2.17 | 1.47 | 0.22 | 0.990 | Cl 47% |
| 54 | 2.14 to 2.20 | 1.44 | 0.25 | 0.990 | Cl 45% |
| 55 | 2.17 to 2.24 | 1.43 | 0.23 | 0.990 | Cl 54% |
| 56 | 2.22 to 2.28 | 1.37 | 0.25 | 0.989 | Cl 55% |
| 57 | 2.25 to 2.33 | 1.41 | 0.22 | 0.989 | Cl 59% |
| 58 | 2.30 to 2.37 | 1.31 | 0.22 | 0.988 | Cl 58% |
| 59 | 2.33 to 2.43 | 1.43 | 0.21 | 0.988 | Cl 59% |
| 60 | 2.39 to 2.46 | 1.51 | 0.22 | 0.988 | Cl 57% |
| 61 | 2.43 to 2.51 | 1.50 | 0.24 | 0.987 | Cl 58% |
| 62 | 2.47 to 2.55 | 1.45 | 0.26 | 0.987 | Cl 61% |
| 63 | 2.51 to 2.60 | 1.36 | 0.18 | 0.986 | Cl 65% |
| 64 | 2.57 to 2.66 | 1.55 | 0.22 | 0.986 | Cl 66% |
| 65 | 2.61 to 2.70 | 1.50 | 0.19 | 0.985 | Cl 68% |
| 66 | 2.65 to 2.75 | 1.52 | 0.18 | 0.985 | Cl 68% |
| 67 | 2.69 to 2.78 | 1.56 | 0.23 | 0.984 | Cl 70% |
| 68 | 2.74 to 2.83 | 1.55 | 0.19 | 0.984 | Cl 73% |
| 69 | 2.78 to 2.87 | 1.42 | 0.14 | 0.983 | Cl 76% |
| 70 | 2.81 to 2.93 | 1.47 | 0.17 | 0.983 | Cl 77% |
| 71 | 2.89 to 2.99 | 1.50 | 0.18 | 0.982 | Cl 78% |
| 72 | 2.94 to 3.04 | 1.49 | 0.14 | 0.981 | Cl 78% |
| 73 | 3.00 to 3.08 | 1.49 | 0.14 | 0.980 | Cl 77% |
| 74 | 3.06 to 3.12 | 1.49 | 0.14 | 0.980 | Cl 82% |
| 75 | 3.10 to 3.18 | 1.40 | 0.16 | 0.979 | Cl 82% |
| 76 | 3.13 to 3.23 | 1.49 | 0.15 | 0.979 | Cl 81% |
| 77 | 3.16 to 3.29 | 1.47 | 0.18 | 0.978 | Cl 80% |
| 78 | 3.22 to 3.33 | 1.46 | 0.19 | 0.978 | Cl 81% |
| 79 | 3.28 to 3.38 | 1.28 | 0.19 | 0.977 | Cl 82% |
| 80 | 3.33 to 3.42 | 1.24 | 0.17 | 0.976 | Cl 80% |
| 81 | 3.36 to 3.45 | 1.28 | 0.16 | 0.976 | Cl 81% |
| 82 | 3.42 to 3.49 | 1.31 | 0.14 | 0.975 | Cl 81% |
| 83 | 3.46 to 3.55 | 1.31 | 0.21 | 0.974 | Cl 81% |
| 84 | 3.50 to 3.60 | 1.31 | 0.13 | 0.974 | Cl 81% |
| 85 | 3.52 to 3.64 | 1.35 | 0.14 | 0.973 | Cl 81% |
| 86 | 3.58 to 3.68 | 1.31 | 0.16 | 0.972 | Cl 83% |
| 87 | 3.63 to 3.71 | 1.30 | 0.13 | 0.972 | Cl 84% |
| 88 | 3.67 to 3.75 | 1.26 | 0.17 | 0.971 | Cl 85% |
| 89 | 3.73 to 3.81 | 1.15 | 0.10 | 0.970 | Cl 84% |
| 90 | 3.78 to 3.89 | 1.13 | 0.10 | 0.969 | Cl 85% |
| 91 | 3.81 to 3.95 | 1.29 | 0.09 | 0.969 | Cl 86% |
| 92 | 3.86 to 3.98 | 1.26 | 0.09 | 0.968 | Cl 87% |
| 93 | 3.90 to 4.04 | 1.31 | 0.10 | 0.967 | Cl 84% |
| 94 | 3.95 to 4.08 | 1.33 | 0.11 | 0.966 | Cl 82% |
| 95 | 4.03 to 4.15 | 1.36 | 0.07 | 0.965 | Cl 82% |
| 96 | 4.08 to 4.21 | 1.31 | 0.08 | 0.964 | Cl 84% |
| 97 | 4.16 to 4.26 | 1.38 | 0.10 | 0.963 | Cl 84% |
| 98 | 4.19 to 4.32 | 1.42 | 0.10 | 0.962 | Cl 84% |
| 99 | 4.26 to 4.38 | 1.40 | 0.10 | 0.961 | Cl 84% |
| 100 | 4.30 to 4.42 | 1.32 | 0.09 | 0.960 | Cl 83% |
| 101 | 4.41 to 4.48 | 1.28 | 0.12 | 0.959 | Cl 88% |
| 102 | 4.45 to 4.57 | 1.17 | 0.16 | 0.958 | Cl 89% |
| 103 | 4.52 to 4.62 | 1.22 | 0.10 | 0.957 | Cl 90% |
| 104 | 4.58 to 4.70 | 1.23 | 0.11 | 0.956 | Cl 90% |
| 105 | 4.67 to 4.76 | 1.16 | 0.09 | 0.954 | Cl 92% |
| 106 | 4.71 to 4.84 | 1.03 | 0.09 | 0.953 | Cl 90% |
| 107 | 4.75 to 4.88 | 1.06 | 0.07 | 0.952 | Cl 90% |
| 108 | 4.83 to 4.95 | 1.10 | 0.10 | 0.951 | Cl 91% |
| 109 | 4.87 to 5.00 | 1.13 | 0.09 | 0.950 | Cl 92% |
| 110 | 4.94 to 5.05 | 1.14 | 0.08 | 0.948 | Cl 92% |
| 111 | 5.16 to 5.29 | 1.12 | 0.04 | 0.944 | Cl 84% |
| 112 | 5.25 to 5.37 | 1.04 | 0.05 | 0.942 | Cl 81% |
| 113 | 5.40 to 5.44 | 1.05 | 0.04 | 0.940 | Cl 80% |
| 114 | 8.50 to 8.67 | 0.24 | 0.02 | 0.857 | Cl 99% |
| 115 | 8.61 to 8.70 | 0.33 | 0.02 | 0.855 | Cl 99% |
| 116 | 8.84 to 8.92 | 0.44 | 0.06 | 0.848 | Cl 100% |
| 117 | 8.94 to 9.01 | 0.04 | 0.05 | 0.845 | Cl 100% |
| 118 | 9.13 to 9.16 | 0.39 | 0.01 | 0.839 | Cl 99% |
| 119 | 9.33 to 9.35 | 0.17 | 0.01 | 0.833 | Cl 99% |
| 120 | 9.51 to 9.55 | 0.42 | 0.04 | 0.827 | Cl 98% |
| 121 | 9.55 to 9.57 | −0.06 | 0.03 | 0.826 | Cl 99% |
| 122 | 9.69 to 9.75 | 0.03 | 0.01 | 0.821 | Cl 100% |
| 123 | 9.74 to 9.78 | 0.19 | 0.01 | 0.819 | Cl 97% |
| 124 | 9.99 to 10.01 | 0.25 | 0.02 | 0.811 | Cl 79% |
| 125 | 10.10 to 10.13 | 0.35 | 0.02 | 0.808 | Cl 78% |
| 126 | 10.14 to 10.22 | 0.31 | 0.01 | 0.806 | Cl 95% |
| 127 | 10.31 to 10.36 | 0.28 | 0.09 | 0.800 | Cl 78% |
| 128 | 10.37 to 10.45 | 0.25 | 0.08 | 0.797 | Cl 77% |
| 129 | 10.45 to 10.50 | 0.20 | 0.07 | 0.795 | Cl 77% |
| 130 | 10.55 to 10.58 | 0.23 | 0.02 | 0.792 | Cl 78% |
| 131 | 10.61 to 10.67 | 0.36 | 0.01 | 0.790 | Cl 77% |
| 132 | 10.80 to 10.89 | 0.43 | 0.03 | 0.783 | Cl 78% |
| 133 | 10.87 to 11.01 | 0.17 | 0.02 | 0.780 | Cl 77% |
| 134 | 11.19 to 11.24 | −0.08 | 0.02 | 0.770 | Cl 76% |
| 135 | 11.77 to 11.84 | 0.33 | 0.01 | 0.749 | Cl 76% |

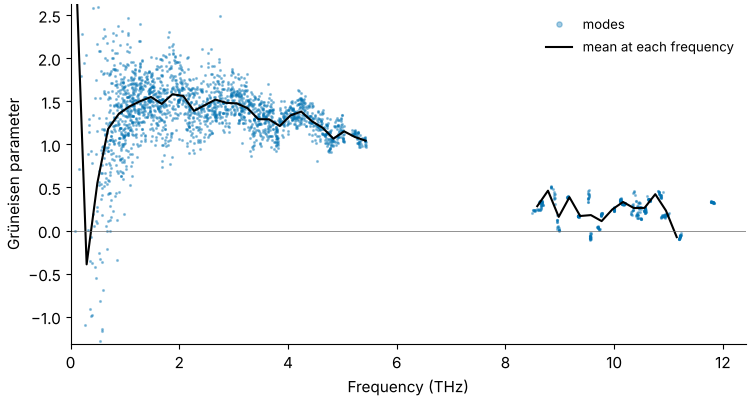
The volume Grüneisen parameters of 2,500 modes of S52 picked at random from the mesh, of which 37 lie outside the plot. A positive one softens as the crystal swells. Modes with a negative one hold 3.1% of the heat capacity at 300 K.

#### Expansion to first order

Warming at a fixed cell builds up a thermal pressure, positive in compression, whose slope with temperature is Σ c·γᵢ/V over the modes, where c is a mode's heat capacity. Letting the cell yield turns that into α = S·Σ c·γ/V. At 300 K, Cv = 2.8653 k per atom and V = 28.831 Å³ per atom, so Cv/V = 1.3721 MPa/K.

| Direction | γ, weighted by heat capacity | Thermal pressure's slope (MPa/K) | α (10⁻⁶/K) |
| --- | --- | --- | --- |
| xx | 0.866 | 1.188 | 8.39 |
| yy | 1.246 | 1.709 | 46.62 |
| zz | 1.423 | 1.953 | 63.25 |
| yz | −0.018 | −0.025 | −22.40 |
| xz | −0.350 | −0.480 | −67.41 |
| xy | −0.366 | −0.503 | −32.19 |

The first three add up to a volume coefficient of 118.3×10⁻⁶/K, and the shears are engineering strains. The tensor's principal values are −13.8, 52.5, 79.6×10⁻⁶/K. Zero-point motion alone swells the static cell by 0.70% in volume. The heat capacity at constant pressure adds T·V·α·C·α, which is 0.1643 k per atom at 300 K.

| T (K) | γ = αBV/Cv | α along a (10⁻⁶/K) | along b | along c | α volume | Volume over the static one (%) | Cp (J/(K mol of atoms)) |
| --- | --- | --- | --- | --- | --- | --- | --- |
| 30 | 1.465 | −3.08 | 27.35 | 39.23 | 55.26 | 0.773 | 8.727 |
| 40 | 1.415 | −1.00 | 32.46 | 47.26 | 69.34 | 0.835 | 11.365 |
| 50 | 1.381 | 0.55 | 36.38 | 53.32 | 80.04 | 0.910 | 13.471 |
| 75 | 1.323 | 3.02 | 42.46 | 62.43 | 96.56 | 1.133 | 17.061 |
| 100 | 1.277 | 4.55 | 45.45 | 66.81 | 105.01 | 1.386 | 19.324 |
| 125 | 1.240 | 5.63 | 47.02 | 69.09 | 109.75 | 1.655 | 20.897 |
| 150 | 1.212 | 6.42 | 47.90 | 70.37 | 112.63 | 1.934 | 22.042 |
| 200 | 1.176 | 7.45 | 48.79 | 71.66 | 115.79 | 2.506 | 23.563 |
| 250 | 1.156 | 8.03 | 49.19 | 72.25 | 117.36 | 3.089 | 24.520 |
| 300 | 1.143 | 8.39 | 49.40 | 72.57 | 118.26 | 3.678 | 25.190 |
| 350 | 1.136 | 8.62 | 49.53 | 72.76 | 118.81 | 4.271 | 25.704 |
| 400 | 1.130 | 8.78 | 49.61 | 72.88 | 119.17 | 4.866 | 26.127 |

Under 30 K the mesh is too coarse for the few modes that count. By 450 K the strain from warming has passed 1.7% in the mean or 3% in one direction, and a theory of first order gives no value.

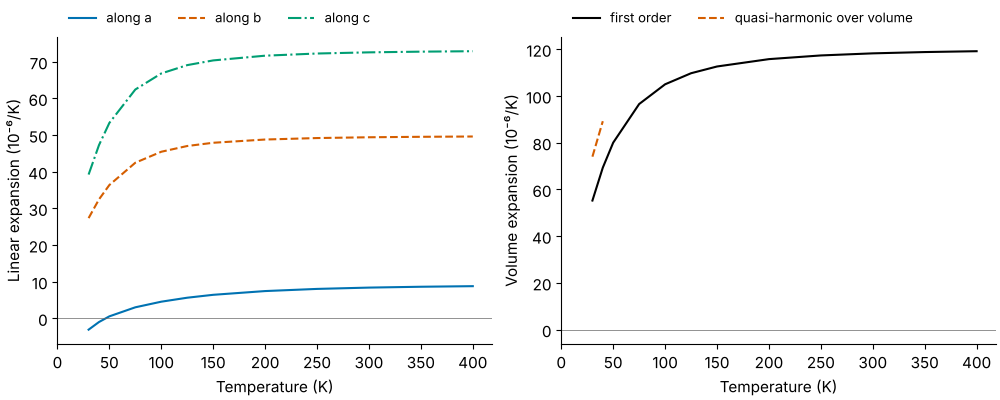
The coefficients of thermal expansion of S52, along the conventional cell's axes to first order (left) and of its volume (right). The first-order curves end before the strain from warming passes 1.7% in the mean or 3% in one direction. The quasi-harmonic curve ends where its least free energy leaves the volumes in the fit, or at 1,000 K.

#### The quasi-harmonic approximation over volume

At each of these volumes the cell's shape and the atoms were relaxed in the static potential, and the phonons were calculated again. Energies are in meV per atom, the static one being measured from the static minimum.

| Change (%) | Volume (Å³/atom) | Static energy | Static pressure (GPa) | Lowest mode (THz) | Mean (THz) | Phonons' free energy at 0 K | 300 K | 600 K | 900 K | In the fit |
| --- | --- | --- | --- | --- | --- | --- | --- | --- | --- | --- |
| −3.5 | 27.822 | 1.67 | 0.564 | 0.10 | 3.818 | 23.68 | −60.97 | −232.36 | −443.70 | yes |
| −2.0 | 28.254 | 0.52 | 0.297 | 0.09 | 3.763 | 23.35 | −62.81 | −235.98 | −449.11 | yes |
| −1.0 | 28.543 | 0.12 | 0.140 | 0.09 | 3.732 | 23.15 | −63.82 | −237.98 | −452.10 | yes |
| 0.0 | 28.831 | 0.00 | 0.000 | 0.09 | 3.701 | 22.96 | −64.99 | −240.29 | −455.56 | yes |
| 1.0 | 29.119 | 0.11 | −0.124 | 0.08 | 3.674 | 22.79 | −65.97 | −242.22 | −458.45 | yes |
| 2.0 | 29.408 | −0.09 | −0.113 | 0.20i | 3.686 | 22.87 | −65.60 | −241.28 | −456.84 | no |
| 3.5 | 29.840 | 0.46 | −0.293 | 0.08 | 3.647 | 22.62 | −67.20 | −244.67 | −462.11 | no |
| 5.0 | 30.273 | 1.47 | −0.448 | 0.06 | 3.606 | 22.37 | −68.74 | −247.68 | −466.60 | no |
| 7.0 | 30.849 | 3.41 | −0.627 | 0.06 | 3.558 | 22.07 | −70.38 | −250.93 | −471.46 | no |
| 9.5 | 31.570 | 6.65 | −0.797 | 0.06i | 3.506 | 21.75 | −72.18 | −254.48 | −476.74 | no |

Modes that are imaginary or under 0.1 THz are left out of the sums, and take their entropy with them. So the fit uses the longest run of volumes round the static one in which a real lowest mode keeps a third of its frequency, the share that is left out changes by under 0.05%, the cell relaxed, and the results lie on smooth curves.

The static energy is fitted by a third-order Birch–Murnaghan curve, which gives the calculated pressures within 0.01 GPa, and the phonons' free energy by a parabola, which misses it at 300 K by at most 0.064 meV per atom. Their sum F is least at the equilibrium volume. There B = V·∂²F/∂V², α = (∂s/∂V)/B with s the entropy, and Cp = Cv + T·V·B·α².

| T (K) | Volume (Å³/atom) | B (GPa) | α volume (10⁻⁶/K) | The same to first order | Cp (J/(K mol of atoms)) |
| --- | --- | --- | --- | --- | --- |
| 0 | 29.0425 | 13.1 | 0.0 | 0.0 | 0.000 |

By 50 K the least free energy has left the volumes in the fit, and no value is given.

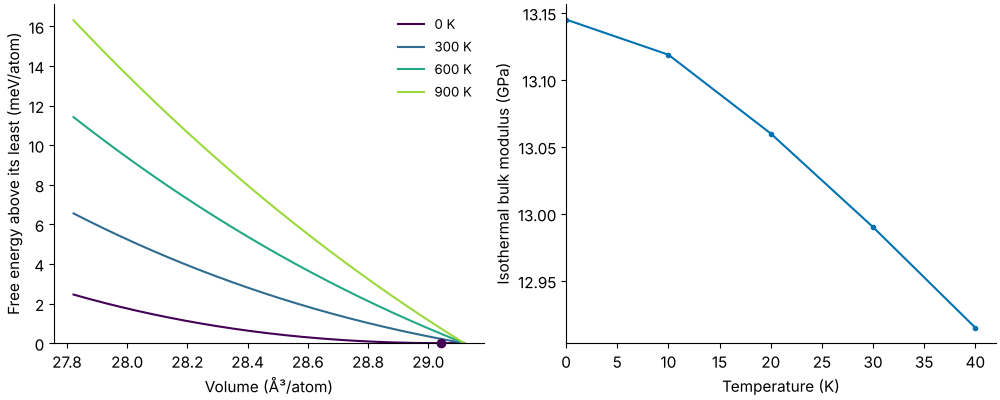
The fitted quasi-harmonic free energy of S52 against volume, each curve measured from its own lowest value, with a dot on each minimum that lies inside the range (left). The bulk modulus is the curvature at the minimum (right).

#### Error bars

The first-order calculation was repeated with a supercell of 135 atoms, a mesh of 6×6×4 and strains of ±1.0%. Its lowest mode is 0.12i THz. At 300 K the two runs give the following.

| Run | α along a (10⁻⁶/K) | along b | along c | α volume | γ = αBV/Cv | Static B (GPa) | Cp (J/(K mol of atoms)) | Entropy (J/(K mol of atoms)) |
| --- | --- | --- | --- | --- | --- | --- | --- | --- |
| Main | 8.39 | 49.40 | 72.57 | 118.26 | 1.14 | 13.27 | 25.19 | 47.03 |
| Repeated | 43.66 | 35.81 | 69.79 | 134.63 | 1.32 | 13.39 | 25.40 | 47.02 |

| Value | Source | Arithmetic | Change |
| --- | --- | --- | --- |
| Volume expansion, first order (10⁻⁶/K) | supercell, mesh and strain | 134.63 − 118.26 | 16.37 |
| Grüneisen parameter, αBV/Cv | supercell, mesh and strain | 1.32 − 1.14 | 0.18 |
| Cp (J/(K mol of atoms)) | supercell, mesh and strain | 25.40 − 25.19 | 0.21 |
| Cp (J/(K mol of atoms)) | the expansion's bar | 2 × 16.37/145.93 × 1.37, which is Cp − Cv; 145.93 is the sum of the principal expansions without their signs | 0.31 |
| Vibrational entropy (J/(K mol of atoms)) | supercell, mesh and strain | 47.02 − 47.03 | −0.01 |
| Static bulk modulus (GPa) | supercell, mesh and strain | 13.39 − 13.27 | 0.12 |

A value's bar is the root of the sum of the squares of its changes, and at least one in the last place that is printed.

### The polymorph's values

| At 300 K | Value | Error bar | The bar covers |
| --- | --- | --- | --- |
| Volume expansion, first order (10⁻⁶/K) | 118.3 | ±16.4 | supercell, mesh and strain |
| Grüneisen parameter, αBV/Cv | 1.14 | ±0.18 | supercell, mesh and strain |
| Cp (J/(K mol of atoms)) | 25.19 | ±0.37 | supercell, mesh and strain; the expansion's bar |
| Vibrational entropy (J/(K mol of atoms)) | 47.03 | ±0.01 | supercell, mesh and strain |
| Static bulk modulus (GPa) | 13.3 | ±0.1 | supercell, mesh and strain |
| Cp (J/(g K)) | 0.305 | ±0.005 | supercell, mesh and strain; the expansion's bar |
| Debye temperature of the hot limit, from the mean square frequency (K) | 298 | not calculated | nothing |

The linear expansion of S52 at 300 K, to first order and in 10⁻⁶/K, is:

| Run | Along a | Along b | Along c | Least principal value | Middle | Greatest |
| --- | --- | --- | --- | --- | --- | --- |
| Main | 8.4 | 49.4 | 72.6 | −13.8 | 52.5 | 79.6 |
| Repeated with other settings | 43.7 | 35.8 | 69.8 | −3.5 | 36.5 | 101.7 |

As a test, six supercells were drawn from the harmonic phonons' own distribution of displacements, with zero-point motion. This is the rms force that the harmonic constants miss in them, as a share of the whole, at the first of 100, 300 and 600 K where it passes 40%. A large share need not shift an element's mean frequency much.

| T (K) | All atoms of S52 | Cl | K | Cs | Au | Hg |
| --- | --- | --- | --- | --- | --- | --- |
| 300 | 55% | 55% | 76% | 51% | 39% | 53% |

No bar covers anharmonicity beyond the quasi-harmonic level or the functional's error. For S52 the route over volume gave too little to compare with, so the expansion's bar lacks the two theories' difference, which may be its largest part. In S52 55% of the rms force at 300 K isn't harmonic, so its values at that temperature and above are rough. No separate long-range electric term is added to the phonons, so the splitting of longitudinal from transverse optical modes is missing at Γ and rough near it. Values above room temperature assume that the phase survives.

## Powder patterns and thermal motion of polymorph S52

DFT here is VASP in r²SCAN+rVV10.

The phonons here are calculated in the learned interatomic potential that was used for the structure search.

A powder pattern is how a laboratory would recognise the phase. The lines' places follow from the cell by Bragg's law, λ = 2d sin θ, and their strengths from the structure factor F = Σ f·exp(−2π² g·U·g)·exp(2πi g·r), summed over the atoms. Here g is the reciprocal vector of length 1/d, r an atom's place, U its tensor of mean square displacements, and f its scattering strength. For X-rays f starts at the atomic number and falls with sin θ/λ, and for neutrons it's a fixed length, which doesn't grow with the atomic number. Both come from standard tables for neutral, natural atoms. The wavelength is set to λ = 1.5406 Å (copper Kα₁) throughout.

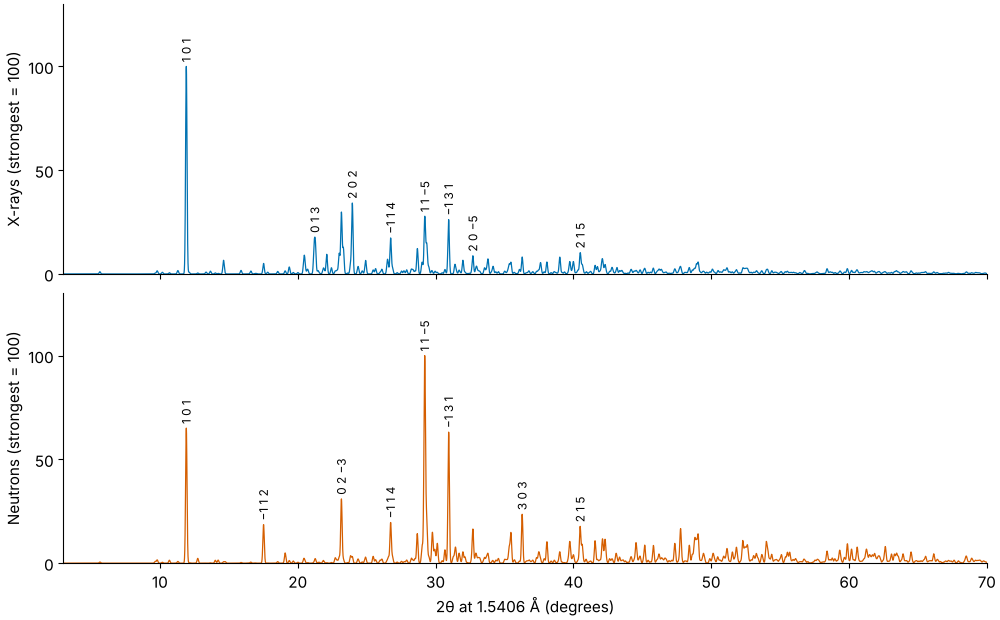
The calculated powder pattern of S52, for X-rays (top) and neutrons (bottom). Lines are given a full width of 0.12°, and some strong peaks are labelled, in the conventional cell of S52, by the reflection that adds the most at their top.

### Polymorph S52

DFT's static cell, in P1, has a = 9.129, b = 9.265 and c = 15.692 Å, with α = 100.4°, β = 94.9° and γ = 96.5°. The thermal strain comes from the learned potential's phonons in twelve strained cells. To first order it is the elastic compliance times Σ E·γ/V, where E is a mode's energy with its zero-point part, γ its Grüneisen tensor and V the volume. At 300 K that gives 0.31%, 1.51% and 2.22% along a, b and c. The cell then has a = 9.157, b = 9.405 and c = 16.038 Å, with α = 100.6°, β = 95.7° and γ = 97.0°, which is 3.7% larger in volume. The fractional coordinates are left as DFT's.

#### Thermal motion

An atom of mass m has U = Σ E·e·e*/(m·ω²), averaged over the mesh's wave vectors and summed over the branches, where E is a mode's energy with its zero-point part and e the atom's part of its eigenvector. These come from the learned potential's harmonic phonons, on a mesh of 8×8×6. A finite mesh misses a little of the longest waves' motion. At 300 K the distinct sites have the following, in Å², with B = 8π²U for the mean.

| Element and Wyckoff letter | x | y | z | Least U | Middle | Greatest | Mean U | B |
| --- | --- | --- | --- | --- | --- | --- | --- | --- |
| Cl a | 0.9282 | 0.7071 | 0.4982 | 0.0266 | 0.0303 | 0.0334 | 0.0301 | 2.38 |
| Cl a | 0.3538 | 0.0224 | 0.0535 | 0.0284 | 0.0327 | 0.0395 | 0.0335 | 2.65 |
| Cl a | 0.2636 | 0.3796 | 0.3216 | 0.0504 | 0.0640 | 0.0694 | 0.0613 | 4.84 |
| Cl a | 0.7342 | 0.3242 | 0.3800 | 0.0255 | 0.0455 | 0.0511 | 0.0407 | 3.21 |
| Cl a | 0.9905 | 0.8895 | 0.1443 | 0.0305 | 0.0346 | 0.0579 | 0.0410 | 3.24 |
| Cl a | 0.4587 | 0.3069 | 0.7004 | 0.0263 | 0.0371 | 0.0530 | 0.0388 | 3.06 |
| Cl a | 0.4660 | 0.0507 | 0.2937 | 0.0265 | 0.0469 | 0.0767 | 0.0500 | 3.95 |
| Cl a | 0.8032 | 0.4765 | 0.8567 | 0.0246 | 0.0444 | 0.2298 | 0.0996 | 7.86 |
| Cl a | 0.3015 | 0.8294 | 0.4316 | 0.0270 | 0.0429 | 0.0914 | 0.0537 | 4.24 |
| Cl a | 0.3994 | 0.7168 | 0.8107 | 0.0319 | 0.0729 | 0.1166 | 0.0738 | 5.83 |
| Cl a | 0.9085 | 0.5463 | 0.2522 | 0.0308 | 0.0420 | 0.1409 | 0.0712 | 5.62 |
| Cl a | 0.8177 | 0.3407 | 0.6140 | 0.0255 | 0.0310 | 0.0329 | 0.0298 | 2.35 |
| Cl a | 0.5490 | 0.6141 | 0.5777 | 0.0257 | 0.0438 | 0.0719 | 0.0471 | 3.72 |
| Cl a | 0.6239 | 0.9796 | 0.5152 | 0.0261 | 0.0384 | 0.0707 | 0.0451 | 3.56 |
| Cl a | 0.0666 | 0.2814 | 0.0781 | 0.0268 | 0.0344 | 0.1457 | 0.0690 | 5.45 |
| Cl a | 0.1339 | 0.0866 | 0.5946 | 0.0258 | 0.0350 | 0.0870 | 0.0493 | 3.89 |
| Cl a | 0.5750 | 0.3910 | 0.1691 | 0.0240 | 0.0356 | 0.0551 | 0.0382 | 3.02 |
| Cl a | 0.0200 | 0.7082 | 0.7346 | 0.0257 | 0.0367 | 0.0657 | 0.0427 | 3.37 |
| Cl a | 0.3104 | 0.6689 | 0.1888 | 0.0286 | 0.0358 | 0.0801 | 0.0482 | 3.80 |
| Cl a | 0.7883 | 0.9846 | 0.7445 | 0.0271 | 0.0485 | 0.2508 | 0.1088 | 8.59 |
| Cl a | 0.4279 | 0.4059 | 0.9468 | 0.0234 | 0.0310 | 0.0530 | 0.0358 | 2.83 |
| Cl a | 0.1280 | 0.6255 | 0.9680 | 0.0240 | 0.0344 | 0.0691 | 0.0425 | 3.36 |
| Cl a | 0.2617 | 0.0389 | 0.8106 | 0.0261 | 0.0378 | 0.0541 | 0.0393 | 3.11 |
| Cl a | 0.9332 | 0.9938 | 0.3616 | 0.0383 | 0.0573 | 0.0721 | 0.0559 | 4.41 |
| Cl a | 0.7237 | 0.1599 | 0.9816 | 0.0246 | 0.0422 | 0.0657 | 0.0442 | 3.49 |
| Cl a | 0.1985 | 0.4579 | 0.5516 | 0.0253 | 0.0389 | 0.0598 | 0.0413 | 3.26 |
| Cl a | 0.6435 | 0.7758 | 0.0451 | 0.0287 | 0.0358 | 0.1737 | 0.0794 | 6.27 |
| K a | 0.7275 | 0.1001 | 0.1812 | 0.0415 | 0.0544 | 0.0862 | 0.0607 | 4.79 |
| K a | 0.8373 | 0.5151 | 0.0562 | 0.0343 | 0.0407 | 0.1803 | 0.0851 | 6.72 |
| K a | 0.2791 | 0.8049 | 0.6280 | 0.0361 | 0.0396 | 0.0715 | 0.0491 | 3.87 |
| K a | 0.4652 | 0.2631 | 0.4926 | 0.0407 | 0.0463 | 0.0559 | 0.0476 | 3.76 |
| Cs a | 0.1197 | 0.3673 | 0.7735 | 0.0256 | 0.0318 | 0.0636 | 0.0403 | 3.18 |
| Cs a | 0.6041 | 0.6741 | 0.3510 | 0.0274 | 0.0364 | 0.1151 | 0.0596 | 4.71 |
| Cs a | 0.9889 | 0.9342 | 0.9322 | 0.0280 | 0.0336 | 0.0798 | 0.0471 | 3.72 |
| Au a | 0.6198 | 0.1440 | 0.7282 | 0.0266 | 0.0336 | 0.0834 | 0.0479 | 3.78 |
| Au a | 0.0987 | 0.1865 | 0.3414 | 0.0296 | 0.0402 | 0.0590 | 0.0429 | 3.39 |
| Hg a | 0.5755 | 0.5595 | 0.8304 | 0.0419 | 0.0509 | 0.0620 | 0.0516 | 4.07 |
| Hg a | 0.2365 | 0.9665 | 0.2091 | 0.0300 | 0.0365 | 0.0401 | 0.0355 | 2.81 |
| Hg a | 0.3792 | 0.7123 | 0.0241 | 0.0260 | 0.0374 | 0.0594 | 0.0410 | 3.23 |
| Hg a | 0.3207 | 0.3471 | 0.1203 | 0.0237 | 0.0413 | 0.0902 | 0.0518 | 4.09 |
| Hg a | 0.8797 | 0.0288 | 0.5538 | 0.0250 | 0.0357 | 0.0666 | 0.0424 | 3.35 |
| Hg a | 0.1059 | 0.6882 | 0.3408 | 0.0273 | 0.0443 | 0.1456 | 0.0724 | 5.72 |
| Hg a | 0.9593 | 0.3959 | 0.4730 | 0.0270 | 0.0329 | 0.0366 | 0.0322 | 2.54 |
| Hg a | 0.4928 | 0.1151 | 0.8953 | 0.0276 | 0.0346 | 0.0689 | 0.0437 | 3.45 |
| Hg a | 0.7927 | 0.6503 | 0.6459 | 0.0309 | 0.0363 | 0.0400 | 0.0357 | 2.82 |

| T (K) | Mean U of Cl | Mean U of K | Mean U of Cs | Mean U of Au | Mean U of Hg |
| --- | --- | --- | --- | --- | --- |
| 0 | 0.0052 | 0.0062 | 0.0032 | 0.0024 | 0.0024 |
| 100 | 0.0183 | 0.0211 | 0.0166 | 0.0153 | 0.0152 |
| 200 | 0.0351 | 0.0407 | 0.0328 | 0.0303 | 0.0302 |
| 300 | 0.0522 | 0.0606 | 0.0490 | 0.0454 | 0.0451 |
| 400 | 0.0694 | 0.0806 | 0.0653 | 0.0605 | 0.0602 |
| 600 | 0.1039 | 0.1207 | 0.0979 | 0.0907 | 0.0902 |
| 900 | 0.1557 | 0.1810 | 0.1468 | 0.1360 | 0.1353 |

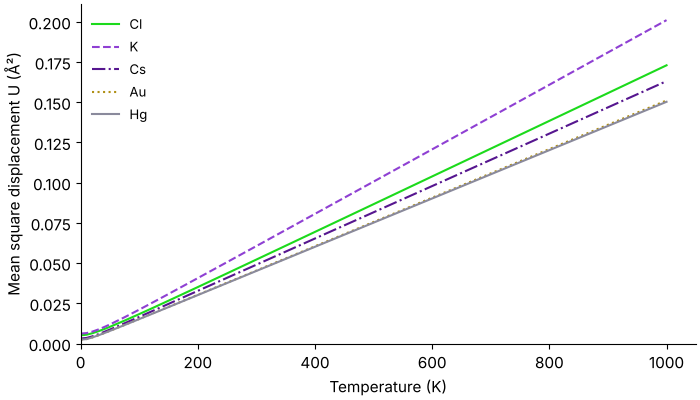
The harmonic mean square displacement along one direction in S52, averaged over directions and over each element's atoms. What remains at 0 K is zero-point motion.

#### The strongest X-ray line, worked through

For 1 0 1, d = 7.4214 Å, so 2θ = 11.92° and sin θ/λ = 0.0674 per Å. Each element's sum is over its atoms in the calculated cell of 45, and holds their phases and thermal factors.

| Element | f (electrons) | Sum, real part | Imaginary part |
| --- | --- | --- | --- |
| Cl | 16.14 | −1.356 | 0.961 |
| K | 17.71 | 3.327 | −1.914 |
| Cs | 52.59 | 2.588 | −1.358 |
| Au | 77.14 | −1.479 | 1.161 |
| Hg | 78.08 | −7.899 | 3.953 |

Adding f times each sum gives |F| = 637.4 electrons. The line's strength is |F|² times the number of equivalent reflections, 2, times the Lorentz and polarisation factor (1 + cos²2θ)/(sin²θ·cos θ) = 182.7. Neutrons have the same form without the factor 1 + cos²2θ.

#### Lines

From 2θ = 3.1° to 70°, 356 distinct reflections reach 1% of the strongest for X-rays or for neutrons. These are the 150 strongest. Reflections that overlap are listed apart.

| h k l | d (Å) | 2θ (°) | Equivalents | X-ray F (electrons) | X-ray strength (strongest = 100) | Neutron F (fm) | Neutron strength (strongest = 100) |
| --- | --- | --- | --- | --- | --- | --- | --- |
| 1 0 1 | 7.4214 | 11.92 | 2 | 637.4 | 100.0 | 112.1 | 95.2 |
| 1 −1 0 | 6.9402 | 12.74 | 2 | 46.1 | 0.5 | 22.6 | 3.4 |
| 1 1 −1 | 6.0548 | 14.62 | 2 | 201.0 | 6.6 | 13.8 | 1.0 |
| −1 1 2 | 5.0574 | 17.52 | 2 | 212.7 | 5.1 | 87.6 | 27.2 |
| 0 2 −1 | 4.6457 | 19.09 | 2 | 125.6 | 1.5 | 49.0 | 7.2 |
| 0 2 0 | 4.5750 | 19.39 | 2 | 191.9 | 3.4 | 25.1 | 1.8 |
| 0 2 −2 | 4.3412 | 20.44 | 2 | 194.6 | 3.1 | 32.5 | 2.8 |
| 1 −2 1 | 4.3259 | 20.51 | 2 | 250.0 | 5.1 | 21.4 | 1.2 |
| 0 1 3 | 4.1878 | 21.20 | 2 | 384.5 | 11.2 | 5.8 | 0.1 |
| 0 2 1 | 4.1741 | 21.27 | 2 | 189.4 | 2.7 | 33.8 | 2.8 |
| −2 1 1 | 4.1707 | 21.29 | 2 | 372.3 | 10.4 | 12.8 | 0.4 |
| 1 −2 2 | 4.0181 | 22.10 | 2 | 369.0 | 9.5 | 12.4 | 0.3 |
| 1 2 −1 | 3.9582 | 22.44 | 2 | 210.7 | 3.0 | 14.8 | 0.5 |
| 0 0 4 | 3.9108 | 22.72 | 2 | 138.1 | 1.2 | 40.9 | 3.6 |
| 1 2 0 | 3.8621 | 23.01 | 2 | 390.7 | 9.7 | 45.1 | 4.2 |
| 0 2 −3 | 3.8358 | 23.17 | 2 | 680.8 | 29.2 | 147.3 | 44.6 |
| 1 2 −2 | 3.8128 | 23.31 | 2 | 426.6 | 11.3 | 35.2 | 2.5 |
| 2 1 −2 | 3.7309 | 23.83 | 2 | 265.2 | 4.2 | 50.4 | 4.9 |
| 2 0 2 | 3.7107 | 23.96 | 2 | 760.7 | 33.9 | 48.1 | 4.5 |
| 1 2 1 | 3.5707 | 24.92 | 2 | 262.9 | 3.7 | 30.0 | 1.6 |
| 1 −2 3 | 3.5667 | 24.95 | 2 | 227.5 | 2.8 | 29.7 | 1.6 |
| 1 2 −3 | 3.4939 | 25.47 | 2 | 188.1 | 1.8 | 52.5 | 4.7 |
| 2 −2 0 | 3.4701 | 25.65 | 2 | 224.8 | 2.6 | 38.0 | 2.4 |
| 2 1 −3 | 3.4106 | 26.11 | 2 | 214.0 | 2.2 | 41.4 | 2.8 |
| −2 1 3 | 3.3590 | 26.51 | 2 | 342.6 | 5.6 | 7.2 | 0.1 |
| −2 2 1 | 3.3497 | 26.59 | 2 | 201.7 | 1.9 | 51.3 | 4.2 |
| −1 1 4 | 3.3310 | 26.74 | 2 | 609.0 | 17.3 | 135.2 | 28.5 |
| 0 2 −4 | 3.3143 | 26.88 | 2 | 248.3 | 2.8 | 53.4 | 4.4 |
| 0 0 5 | 3.1286 | 28.51 | 2 | 183.2 | 1.4 | 47.5 | 3.1 |
| 0 3 −1 | 3.1115 | 28.67 | 2 | 198.7 | 1.6 | 49.2 | 3.3 |
| −2 2 2 | 3.1103 | 28.68 | 2 | 363.6 | 5.3 | 106.0 | 15.4 |
| 1 −2 4 | 3.1090 | 28.69 | 2 | 364.1 | 5.3 | 17.1 | 0.4 |
| 1 0 −5 | 3.0771 | 28.99 | 2 | 222.0 | 1.9 | 45.2 | 2.7 |
| 2 2 −1 | 3.0726 | 29.04 | 2 | 325.6 | 4.1 | 86.6 | 10.0 |
| 1 −3 1 | 3.0583 | 29.18 | 2 | 299.3 | 3.5 | 164.7 | 35.9 |
| 1 1 −5 | 3.0541 | 29.22 | 2 | 729.2 | 20.5 | 275.3 | 100.0 |
| 0 3 0 | 3.0500 | 29.26 | 2 | 391.8 | 5.9 | 139.8 | 25.7 |
| 2 1 −4 | 3.0391 | 29.36 | 2 | 598.4 | 13.7 | 149.0 | 29.0 |
| 1 −3 0 | 3.0240 | 29.51 | 2 | 202.5 | 1.5 | 57.2 | 4.2 |
| 2 2 0 | 3.0028 | 29.73 | 2 | 184.6 | 1.3 | 44.6 | 2.5 |
| 1 1 4 | 2.9981 | 29.78 | 2 | 96.9 | 0.3 | 124.8 | 19.8 |
| 3 −1 0 | 2.9855 | 29.90 | 2 | 21.0 | 0.0 | 63.9 | 5.2 |
| 1 −3 2 | 2.9795 | 29.97 | 2 | 188.8 | 1.3 | 71.5 | 6.4 |
| 2 −2 3 | 2.9636 | 30.13 | 2 | 92.4 | 0.3 | 105.3 | 13.8 |
| 1 −1 5 | 2.9117 | 30.68 | 2 | 248.6 | 2.1 | 88.4 | 9.4 |
| −1 3 1 | 2.8872 | 30.95 | 2 | 832.2 | 23.6 | 245.2 | 71.2 |
| 3 0 1 | 2.8856 | 30.97 | 2 | 258.5 | 2.3 | 132.1 | 20.6 |
| 2 −1 4 | 2.8552 | 31.30 | 2 | 20.4 | 0.0 | 52.7 | 3.2 |
| −3 1 2 | 2.8462 | 31.41 | 2 | 342.1 | 3.9 | 56.3 | 3.6 |
| 2 1 3 | 2.8420 | 31.45 | 2 | 88.0 | 0.3 | 77.2 | 6.8 |
| 1 2 3 | 2.8203 | 31.70 | 2 | 132.0 | 0.6 | 47.5 | 2.6 |
| −2 2 3 | 2.8195 | 31.71 | 2 | 193.5 | 1.2 | 61.8 | 4.3 |
| 0 1 5 | 2.7958 | 31.99 | 2 | 405.4 | 5.2 | 70.7 | 5.6 |
| 3 1 −1 | 2.7832 | 32.14 | 2 | 160.8 | 0.8 | 61.6 | 4.2 |
| 2 0 −5 | 2.7353 | 32.71 | 2 | 492.4 | 7.3 | 143.3 | 21.9 |
| 2 −3 1 | 2.7203 | 32.90 | 2 | 167.6 | 0.8 | 52.1 | 2.9 |
| 0 2 4 | 2.7188 | 32.92 | 2 | 150.5 | 0.7 | 52.4 | 2.9 |
| 2 −3 0 | 2.7136 | 32.98 | 2 | 321.6 | 3.1 | 54.7 | 3.1 |
| 1 3 −3 | 2.7034 | 33.11 | 2 | 193.9 | 1.1 | 51.7 | 2.8 |
| 0 3 2 | 2.6684 | 33.56 | 2 | 274.9 | 2.2 | 55.9 | 3.2 |
| 3 −2 1 | 2.6589 | 33.68 | 2 | 219.6 | 1.4 | 52.0 | 2.7 |
| 0 1 −6 | 2.6494 | 33.81 | 2 | 470.5 | 6.2 | 74.6 | 5.6 |
| 1 3 −4 | 2.5370 | 35.35 | 2 | 402.7 | 4.1 | 107.0 | 10.6 |
| −2 2 4 | 2.5287 | 35.47 | 2 | 453.4 | 5.2 | 148.9 | 20.4 |
| 3 0 3 | 2.4738 | 36.29 | 2 | 582.0 | 8.2 | 197.7 | 34.5 |
| 3 2 −1 | 2.4069 | 37.33 | 2 | 231.4 | 1.2 | 67.6 | 3.8 |
| −1 2 5 | 2.3968 | 37.49 | 2 | 154.2 | 0.5 | 86.1 | 6.2 |
| 2 2 3 | 2.3911 | 37.59 | 2 | 233.9 | 1.2 | 58.2 | 2.8 |
| 2 −2 5 | 2.3887 | 37.63 | 2 | 411.5 | 3.8 | 14.5 | 0.2 |
| 2 3 0 | 2.3729 | 37.88 | 2 | 142.6 | 0.4 | 55.2 | 2.5 |
| 3 2 0 | 2.3612 | 38.08 | 2 | 509.3 | 5.6 | 135.9 | 14.9 |
| 3 −3 1 | 2.3066 | 39.02 | 2 | 611.0 | 7.7 | 96.9 | 7.3 |
| −4 1 1 | 2.2670 | 39.73 | 2 | 395.7 | 3.1 | 102.1 | 7.8 |
| 4 −1 0 | 2.2657 | 39.75 | 2 | 182.8 | 0.7 | 67.9 | 3.4 |
| −2 2 5 | 2.2636 | 39.79 | 2 | 239.8 | 1.1 | 62.1 | 2.9 |
| 1 3 3 | 2.2517 | 40.01 | 2 | 439.0 | 3.7 | 41.8 | 1.3 |
| 2 1 5 | 2.2261 | 40.49 | 2 | 529.8 | 5.3 | 161.9 | 19.0 |
| 3 −2 4 | 2.2245 | 40.52 | 2 | 374.5 | 2.7 | 79.1 | 4.5 |
| 4 −1 1 | 2.2183 | 40.64 | 2 | 432.3 | 3.5 | 128.1 | 11.8 |
| 0 4 −4 | 2.1706 | 41.57 | 2 | 343.7 | 2.1 | 146.1 | 14.7 |
| 2 3 2 | 2.1437 | 42.12 | 2 | 418.2 | 3.0 | 134.7 | 12.2 |
| 4 1 −2 | 2.1353 | 42.29 | 2 | 454.6 | 3.5 | 142.8 | 13.6 |
| 4 −1 2 | 2.1330 | 42.34 | 2 | 235.1 | 0.9 | 73.4 | 3.6 |
| 4 0 2 | 2.0975 | 43.09 | 2 | 144.9 | 0.3 | 93.4 | 5.6 |
| 0 2 6 | 2.0939 | 43.17 | 2 | 388.5 | 2.5 | 60.1 | 2.3 |
| −2 2 6 | 2.0324 | 44.55 | 2 | 306.4 | 1.4 | 150.1 | 13.8 |
| 1 −4 5 | 2.0195 | 44.84 | 2 | 309.6 | 1.4 | 78.0 | 3.7 |
| 4 1 −4 | 2.0054 | 45.18 | 2 | 273.6 | 1.1 | 133.4 | 10.6 |
| 1 4 −5 | 1.9790 | 45.82 | 2 | 358.3 | 1.8 | 137.4 | 11.0 |
| 1 4 2 | 1.9636 | 46.19 | 2 | 243.3 | 0.8 | 73.7 | 3.1 |
| 0 4 −6 | 1.9179 | 47.36 | 2 | 341.0 | 1.5 | 131.6 | 9.5 |
| 4 −3 2 | 1.9020 | 47.78 | 2 | 459.3 | 2.8 | 204.1 | 22.6 |
| 3 −2 6 | 1.8785 | 48.42 | 2 | 470.3 | 2.8 | 151.7 | 12.2 |
| 1 −5 2 | 1.8708 | 48.63 | 2 | 317.6 | 1.3 | 87.8 | 4.0 |
| 2 4 1 | 1.8671 | 48.73 | 2 | 252.0 | 0.8 | 77.9 | 3.2 |
| 1 4 −6 | 1.8651 | 48.79 | 2 | 344.5 | 1.5 | 100.4 | 5.3 |
| 1 0 8 | 1.8634 | 48.84 | 2 | 121.7 | 0.2 | 127.3 | 8.5 |
| 4 2 1 | 1.8597 | 48.94 | 2 | 539.9 | 3.6 | 151.8 | 12.0 |
| 2 3 4 | 1.8559 | 49.05 | 2 | 280.7 | 1.0 | 113.1 | 6.6 |
| 4 0 4 | 1.8553 | 49.06 | 2 | 593.2 | 4.3 | 151.6 | 11.9 |
| −3 1 7 | 1.8424 | 49.43 | 2 | 123.1 | 0.2 | 93.7 | 4.5 |
| 2 2 −8 | 1.8261 | 49.90 | 2 | 270.2 | 0.9 | 77.1 | 3.0 |
| 5 −1 0 | 1.8196 | 50.09 | 2 | 391.1 | 1.8 | 72.3 | 2.6 |
| 2 −3 7 | 1.8174 | 50.15 | 2 | 114.6 | 0.2 | 80.9 | 3.3 |
| 5 0 −2 | 1.8074 | 50.45 | 2 | 192.0 | 0.4 | 72.7 | 2.6 |
| 0 4 −7 | 1.7848 | 51.14 | 2 | 357.8 | 1.4 | 94.6 | 4.3 |
| 2 −4 6 | 1.7833 | 51.18 | 2 | 306.2 | 1.0 | 87.9 | 3.7 |
| 1 2 7 | 1.7722 | 51.53 | 2 | 223.2 | 0.5 | 88.6 | 3.7 |
| 2 −1 8 | 1.7625 | 51.83 | 2 | 414.2 | 1.9 | 149.3 | 10.5 |
| 3 3 3 | 1.7484 | 52.28 | 2 | 342.1 | 1.2 | 152.6 | 10.9 |
| 3 1 6 | 1.7443 | 52.41 | 2 | 238.6 | 0.6 | 83.5 | 3.2 |
| 5 1 −1 | 1.7426 | 52.47 | 2 | 273.9 | 0.8 | 108.4 | 5.4 |
| 3 −1 7 | 1.7401 | 52.55 | 2 | 248.0 | 0.6 | 94.1 | 4.1 |
| 3 4 −3 | 1.7375 | 52.64 | 2 | 356.2 | 1.3 | 106.4 | 5.2 |
| 3 4 −1 | 1.7373 | 52.64 | 2 | 232.0 | 0.6 | 102.6 | 4.9 |
| 3 −2 7 | 1.7244 | 53.06 | 2 | 246.2 | 0.6 | 89.5 | 3.6 |
| 5 1 −3 | 1.7181 | 53.28 | 2 | 279.8 | 0.8 | 107.8 | 5.2 |
| −4 4 1 | 1.7144 | 53.40 | 2 | 99.4 | 0.1 | 81.8 | 3.0 |
| 3 4 −4 | 1.7062 | 53.67 | 2 | 281.6 | 0.8 | 74.9 | 2.5 |
| −5 2 3 | 1.6970 | 53.99 | 2 | 373.7 | 1.4 | 169.1 | 12.6 |
| 2 0 −9 | 1.6943 | 54.08 | 2 | 238.7 | 0.6 | 80.0 | 2.8 |
| 2 4 3 | 1.6933 | 54.12 | 2 | 267.6 | 0.7 | 89.9 | 3.6 |
| −3 3 6 | 1.6858 | 54.38 | 2 | 220.2 | 0.5 | 97.4 | 4.2 |
| −1 1 9 | 1.6650 | 55.12 | 2 | 130.7 | 0.2 | 89.7 | 3.4 |
| 0 3 7 | 1.6534 | 55.54 | 2 | 309.8 | 0.9 | 115.9 | 5.7 |
| 4 −1 6 | 1.6489 | 55.70 | 2 | 186.4 | 0.3 | 114.5 | 5.5 |
| 5 −3 3 | 1.5788 | 58.41 | 2 | 467.9 | 1.8 | 113.8 | 5.1 |
| −5 2 5 | 1.5694 | 58.79 | 2 | 236.6 | 0.5 | 87.4 | 3.0 |
| 3 2 −9 | 1.5564 | 59.33 | 2 | 309.1 | 0.8 | 126.3 | 6.1 |
| 3 3 5 | 1.5435 | 59.88 | 2 | 359.4 | 1.0 | 105.9 | 4.2 |
| 3 −4 7 | 1.5430 | 59.90 | 2 | 325.4 | 0.8 | 136.4 | 7.0 |
| 4 4 −2 | 1.5363 | 60.18 | 2 | 410.2 | 1.3 | 150.7 | 8.5 |
| 2 2 −10 | 1.5270 | 60.59 | 2 | 339.7 | 0.9 | 118.6 | 5.2 |
| 5 −4 0 | 1.5269 | 60.60 | 2 | 261.6 | 0.5 | 109.1 | 4.4 |
| 2 −6 0 | 1.5120 | 61.25 | 2 | 244.7 | 0.4 | 133.6 | 6.5 |
| 1 0 10 | 1.5099 | 61.35 | 2 | 225.5 | 0.4 | 86.1 | 2.7 |
| −1 6 1 | 1.5070 | 61.48 | 2 | 298.0 | 0.7 | 114.0 | 4.7 |
| 2 4 5 | 1.5019 | 61.71 | 2 | 325.0 | 0.8 | 92.4 | 3.1 |
| 2 2 8 | 1.4990 | 61.84 | 2 | 399.1 | 1.2 | 122.7 | 5.4 |
| 0 1 10 | 1.4936 | 62.09 | 2 | 216.9 | 0.3 | 84.0 | 2.5 |
| −6 2 2 | 1.4826 | 62.61 | 2 | 196.8 | 0.3 | 91.2 | 2.9 |
| 4 −4 6 | 1.4818 | 62.64 | 2 | 233.1 | 0.4 | 106.5 | 4.0 |
| 3 2 7 | 1.4817 | 62.65 | 2 | 50.2 | 0.0 | 86.0 | 2.6 |
| 3 1 −10 | 1.4729 | 63.07 | 2 | 194.7 | 0.3 | 100.5 | 3.5 |
| 3 5 0 | 1.4719 | 63.11 | 2 | 240.8 | 0.4 | 88.1 | 2.7 |
| 5 3 −4 | 1.4680 | 63.30 | 2 | 249.0 | 0.4 | 95.1 | 3.1 |
| 1 3 8 | 1.4551 | 63.93 | 2 | 153.6 | 0.2 | 101.1 | 3.5 |
| −2 6 2 | 1.4436 | 64.50 | 2 | 376.9 | 0.9 | 135.1 | 6.2 |
| 4 −5 5 | 1.4225 | 65.57 | 2 | 246.2 | 0.4 | 95.9 | 3.0 |
| −3 5 5 | 1.4117 | 66.14 | 2 | 364.2 | 0.8 | 133.0 | 5.8 |

### Limits

As a test, six supercells were drawn from the harmonic phonons' own distribution of displacements, with zero-point motion. This is the rms force that the harmonic constants miss in them, as a share of the whole, at the first of 100, 300 and 600 K where it passes 40%. A large share need not shift an element's mean frequency much.

| T (K) | All atoms of S52 | Cl | K | Cs | Au | Hg |
| --- | --- | --- | --- | --- | --- | --- |
| 300 | 55% | 55% | 76% | 51% | 39% | 53% |

Texture, absorption, anomalous scattering and diffuse scattering are left out. Neutrons are strongly absorbed by natural Hg, and that absorption is left out. In S52 55% of the rms force at 300 K isn't harmonic, so its values at that temperature and above are rough. No separate long-range electric term is added to the phonons, so the splitting of longitudinal from transverse optical modes is missing at Γ and rough near it.
